# Simulated properties of Cs16ScGaFeCoH28, polymorph F2 (part 6 of 6)

The nominal charges in Cs16ScGaFeCoH28 are Cs +1, Sc +3, Ga +3, Fe +3, Co +3 and H -1. A structure search gave the polymorphs and their orderings their names. These logs supplement a report on the compound, whose other calculations supply the inputs that aren't derived here.

F2-1, one ordering of polymorph F2, as relaxed in r²SCAN+rVV10 with no U, in fractional coordinates:
P1; a 9.902, b 11.521, c 11.872, α 62.3, β 77.8, γ 70.4
Cs 0.235 0.504 0.337
Cs 0.334 0.318 0.098
Cs 0.183 0.718 0.901
Cs 0.305 0.086 0.657
Cs 0.629 0.637 0.860
Cs 0.827 0.430 0.654
Cs 0.912 0.846 0.329
Cs 0.722 0.235 0.152
Cs 0.186 0.026 0.321
Cs 0.357 0.855 0.091
Cs 0.210 0.566 0.660
Cs 0.591 0.150 0.886
Cs 0.853 0.927 0.659
Cs 0.524 0.744 0.471
Cs 0.903 0.347 0.331
Cs 0.793 0.751 0.084
Sc 0.079 0.237 0.931
Ga 0.564 0.332 0.515
Fe 0.981 0.027 0.983
Co 0.978 0.448 0.988
H 0.051 0.867 0.060
H 0.040 0.490 0.067
H 0.533 0.981 0.199
H 0.580 0.482 0.440
H 0.232 0.855 0.619
H 0.131 0.051 0.902
H 0.409 0.562 0.091
H 0.560 0.276 0.416
H 0.575 0.914 0.850
H 0.901 0.187 0.910
H 0.906 0.413 0.907
H 0.831 0.010 0.055
H 0.876 0.079 0.384
H 0.771 0.732 0.595
H 0.017 0.295 0.089
H 0.029 0.066 0.080
H 0.422 0.329 0.606
H 0.246 0.738 0.375
H 0.121 0.313 0.743
H 0.125 0.416 0.916
H 0.277 0.158 0.983
H 0.497 0.470 0.796
H 0.701 0.239 0.598
H 0.944 0.599 0.891
H 0.935 0.983 0.890
H 0.833 0.482 0.060
H 0.884 0.587 0.365
H 0.216 0.237 0.383
Cs has 5 to 9 H at 2.82–3.58 Å (uncounted ones from 3.44); Sc has 8 H at 1.96–2.20 Å; Ga has 4 H at 1.58–1.59 Å; Fe has 6 H at 1.57–1.62 Å; Co has 6 H at 1.53–1.57 Å.
By those neighbours, the Cs polyhedra share corners, edges and faces with one another and form a three-dimensional network; no two Sc share an anion; no two Ga share an anion; no two Fe share an anion; no two Co share an anion. All the bonds between cations and anions together form a three-dimensional network.

A calculation below may use another cell or other axes, or relax the structure again.

## Optical transitions of the defects in polymorph F2 of Cs₁₆ScGaFeCoH₂₈

Light moves an electron faster than the atoms can follow. So a defect absorbs at its level's distance from a band plus the energy by which its new charge then relaxes, and emits at that distance less the relaxation of its old one. Each of those relaxation energies needs one charge calculated with the atoms where the other charge had left them.

The supercell of 96 atoms, the settings of VASP's r²SCAN+rVV10+U, the formation energy and the crystal's chemical potentials are those of the native point defects. There the perfect cell's energy was −1099.7685 eV, and the band edges gave E_v = 0.310 eV and a gap of 2.29 eV.

The valence top is a level of single Fe ions, on which holes trap themselves by 0.23 eV. So where a host Fe holds a defect's carrier, a transition level no more than 0.1 eV deeper than that is that of the host's own holes, which the defect hardly binds. Each charge's carriers may have ended on other ions, so such a level that skips a charge is no sign of a negative U.

In such a cell the atoms screen the old charge q′, and only the electrons screen the new one, q. A unit charge's images cost 0.4956 eV with the electronic permittivity (as DFT gave it for the dielectric response, with principal values of 2.99, 3.02 and 3.16) and 0.1540 eV with the static one, so the relaxed atoms hold a charge p = −q′(1 − 0.1540/0.4956). After Gake, Kumagai, Freysoldt and Oba, the correction is then the old charge's own, less 0.4956(q′ + p)², plus 0.4956(q + p)², less (q + p)C + (q − q′)C′. C is the constant by which the sudden change of potential at the far atoms differs from a point charge's, and C′ is the old charge's such constant, from its table. That point charge is put on the atom with the largest share of the orbital, if that is over a quarter, and otherwise on the defect. A transition's error bar has those two constants' scatter and the two states' change with k. Levels in the gap were taken with common defects first. The list needn't be complete, and some of its defects may be rare.

### The Fe-on-Co antisite (0/−1)

Among the native defects, the two relaxed states gave these values.

| State | E_defect − E_perfect (eV) | Far atoms' constant (V) | E_corr (eV) | E_f against the pure elements, at E_F = 0 (eV) |
|---|---|---|---|---|
| Fe-on-Co antisite at 0 | 0.900 | 0.000 | 0.000 | 0.96 |
| Fe-on-Co antisite at −1 | 2.858 | 0.034 | 0.188 | 2.79 |

At charge 0, with the atoms of charge −1, VASP ended with these iterations and levels, in eV.

```
       N       E                     dE             d eps       ncg     rms          rms(c)
DAV:   1    -0.109847245650E+04   -0.10985E+04   -0.12888E-03   592   0.994E-02    0.873E-02
DAV:   2    -0.109847246944E+04   -0.12936E-04   -0.21675E-04   576   0.530E-02    0.784E-02
DAV:   3    -0.109847246890E+04    0.53329E-06   -0.78220E-05   528   0.306E-02
   1 F= -.10984725E+04 E0= -.10984725E+04  d E =-.353721E-20  mag=    -1.0000

  free  energy   TOTEN  =     -1098.47246890 eV
  energy  without entropy=    -1098.47246890  energy(sigma->0) =    -1098.47246890

 spin component 1
 k-point     1 :       0.2300   -0.2720    0.4170
  band No.  band energies     occupation
    207      -0.0233      1.00000
    208       0.0455      1.00000
    209       0.0658      1.00000
    210       0.0918      1.00000
    211       0.1049      1.00000
    212       0.2618      1.00000
    213       1.8741      0.00000
    214       2.2775      0.00000
    215       2.6342      0.00000
    216       2.6716      0.00000
    217       2.7944      0.00000
    218       2.8335      0.00000
 spin component 2
 k-point     1 :       0.2300   -0.2720    0.4170
  band No.  band energies     occupation
    208      -0.0226      1.00000
    209       0.0481      1.00000
    210       0.0617      1.00000
    211       0.0914      1.00000
    212       0.2161      1.00000
    213       0.3756      1.00000
    214       2.0380      0.00000
    215       2.1275      0.00000
    216       2.6380      0.00000
    217       2.7258      0.00000
    218       2.7510      0.00000
    219       2.8794      0.00000
```

This single point took 71 min of wall time on 16 CPU cores. Its potentials at the atoms were these, and are compared with those of the old charge's relaxed cell. Its atoms are H 1 to 56, Sc 57 to 58, Fe 59 to 61, Co 62, Ga 63 to 64 and Cs 65 to 96.

```
       1 -36.0648       2 -36.1703       3 -34.4002       4 -37.4602       5 -34.4520
       6 -36.4235       7 -34.4789       8 -37.3259       9 -34.3285      10 -36.5126
      11 -36.5155      12 -36.1444      13 -34.3402      14 -34.0929      15 -36.5081
      16 -36.5149      17 -37.4806      18 -34.3951      19 -35.5048      20 -37.3314
      21 -35.5920      22 -34.4236      23 -37.5864      24 -36.0507      25 -35.9221
      26 -36.7703      27 -34.3670      28 -34.1822      29 -36.0136      30 -36.5432
      31 -34.3065      32 -37.2854      33 -34.2840      34 -36.3041      35 -34.3998
      36 -37.1591      37 -34.5775      38 -36.7304      39 -37.2518      40 -36.0568
      41 -34.0700      42 -34.3632      43 -37.3492      44 -36.7609      45 -37.3095
      46 -34.1610      47 -35.1898      48 -36.4493      49 -35.2165      50 -34.3815
      51 -37.3920      52 -36.6008      53 -35.9105      54 -36.0801      55 -34.3129
      56 -34.3327      57 -54.5411      58 -54.0229      59 -52.4956      60 -52.6355
      61 -53.4947      62 -91.3784      63 -73.9832      64 -73.8000      65 -56.3208
      66 -56.2525      67 -56.6137      68 -56.3096      69 -55.7876      70 -56.3107
      71 -55.7602      72 -56.6746      73 -55.9345      74 -56.2564      75 -56.4578
      76 -56.2713      77 -56.2385      78 -56.4084      79 -56.2484      80 -56.6475
      81 -56.3211      82 -56.5373      83 -56.3643      84 -56.1739      85 -56.2053
      86 -56.4994      87 -55.9464      88 -56.3523      89 -56.2375      90 -56.0361
      91 -56.0155      92 -56.1547      93 -56.5154      94 -56.3616      95 -55.8964
      96 -56.3558
```

Here p = 0.689, and C = 0.018 V with a scatter of 0.035 V, so the correction is 0.188 − 0.4956 × (−0.311)² + 0.4956 × (0.689)² − (0.689)(0.018) − (+1)(0.034) = +0.329 eV. Charge 0 then relaxes by (−1098.4725 + (0.329)) − (−1098.8683 + (0.000)) = 0.72 eV.

At charge −1, with the atoms of charge 0, VASP ended with these iterations and levels, in eV.

```
       N       E                     dE             d eps       ncg     rms          rms(c)
...
DAV:  19    -0.109652680550E+04    0.28602E-02   -0.10950E-02  1072   0.331E-01    0.235E-01
DAV:  20    -0.109652638246E+04    0.42304E-03   -0.89257E-03  1208   0.224E-01    0.143E-01
DAV:  21    -0.109652590208E+04    0.48039E-03   -0.17425E-03   936   0.126E-01    0.906E-02
DAV:  22    -0.109652526628E+04    0.63580E-03   -0.14555E-03   864   0.127E-01    0.609E-02
DAV:  23    -0.109652494225E+04    0.32402E-03   -0.20663E-03   944   0.137E-01    0.466E-02
DAV:  24    -0.109652498695E+04   -0.44694E-04   -0.11161E-03   856   0.782E-02
   1 F= -.10965250E+04 E0= -.10965250E+04  d E =-.762120E-12  mag=     2.0000

  free  energy   TOTEN  =     -1096.52498695 eV
  energy  without entropy=    -1096.52498695  energy(sigma->0) =    -1096.52498695

 spin component 1
 k-point     1 :       0.2300   -0.2720    0.4170
  band No.  band energies     occupation
    209      -0.1307      1.00000
    210      -0.0935      1.00000
    211       0.0062      1.00000
    212       1.5984      1.00000
    213       1.8493      1.00000
    214       1.8926      1.00000
    215       2.4639      0.00000
    216       2.5234      0.00000
    217       2.7802      0.00000
    218       2.8627      0.00000
    219       2.9565      0.00000
    220       2.9881      0.00000
 spin component 2
 k-point     1 :       0.2300   -0.2720    0.4170
  band No.  band energies     occupation
    207       0.1545      1.00000
    208       0.2908      1.00000
    209       0.4238      1.00000
    210       1.5798      1.00000
    211       1.8634      1.00000
    212       1.8877      1.00000
    213       2.4119      0.00000
    214       2.5616      0.00000
    215       2.6907      0.00000
    216       2.7998      0.00000
    217       2.8853      0.00000
    218       3.0787      0.00000
```

This single point took 6 min of wall time on 16 CPU cores. Its potentials at the atoms were these, and are compared with those of the old charge's relaxed cell. Its atoms are H 1 to 56, Sc 57 to 58, Fe 59 to 61, Co 62, Ga 63 to 64 and Cs 65 to 96.

```
       1 -36.0159       2 -36.5678       3 -34.4135       4 -37.4762       5 -34.3854
       6 -36.2199       7 -34.4031       8 -37.3702       9 -34.6891      10 -36.7934
      11 -36.9224      12 -36.0556      13 -34.0854      14 -34.4645      15 -36.9109
      16 -36.8264      17 -37.5055      18 -34.3303      19 -34.9514      20 -35.1270
      21 -34.9408      22 -34.4078      23 -37.5725      24 -36.4657      25 -35.9088
      26 -34.5944      27 -34.3884      28 -34.4954      29 -36.2123      30 -34.7304
      31 -34.5769      32 -37.7129      33 -34.6250      34 -36.5638      35 -34.4991
      36 -37.5924      37 -34.3560      38 -36.3592      39 -35.2563      40 -36.2687
      41 -34.4999      42 -34.1444      43 -35.3082      44 -36.3655      45 -37.7610
      46 -34.5882      47 -35.5729      48 -36.8841      49 -35.6028      50 -34.4895
      51 -37.8035      52 -34.6107      53 -36.0574      54 -36.4907      55 -34.5281
      56 -34.2516      57 -53.3809      58 -54.3864      59 -52.7231      60 -52.4201
      61 -50.3864      62 -91.7778      63 -74.0001      64 -74.2357      65 -56.4793
      66 -56.4760      67 -56.2029      68 -56.3590      69 -56.0966      70 -56.5469
      71 -56.1483      72 -56.1258      73 -56.3964      74 -56.1346      75 -55.9105
      76 -56.1944      77 -56.6629      78 -56.5633      79 -55.6655      80 -56.1466
      81 -56.4741      82 -55.9693      83 -56.5852      84 -56.4922      85 -55.5470
      86 -56.3145      87 -55.9524      88 -56.6184      89 -55.9796      90 -56.4162
      91 -56.4628      92 -56.3618      93 -56.2503      94 -56.6534      95 -56.3282
      96 -56.6909
```

Here p = 0.000, and C = −0.020 V with a scatter of 0.035 V, so the correction is 0.000 − 0.4956 × (0.000)² + 0.4956 × (−1.000)² − (−1.000)(−0.020) − (−1)(0.000) = +0.475 eV. Charge −1 then relaxes by (−1096.5250 + (0.475)) − (−1096.9109 + (0.188)) = 0.67 eV.

The level is the difference of the two formation energies, 2.79 − (0.96) = 1.84 eV above the valence band. Between the two relaxed structures the atoms move by ΔQ = √(Σ m Δr²) = 7.30 amu^½ Å, and the furthest by 0.32 Å. ΔQ counts only the supercell's atoms, so the frequency takes the relaxation energies E′ before any correction, 0.396 eV at charge 0 and 0.386 eV at −1. Taking that one coordinate as harmonic, ħω = ħ√(2E′)/ΔQ is then 7.9 and 7.8 meV. The Huang–Rhys factors, the corrected energies over those, are 92.0 and 86.5. An emission band's width is √(8 ln 2) S_g ħω_g √(coth(ħω_e/2kT)/S_e), where g is the state that it ends in and e the one that it starts from.

| The carrier comes from or goes to the | Zero-phonon line (eV) | Absorption (eV) | Emission (eV) | Width at 300 K (eV) |
|---|---|---|---|---|
| conduction band | 2.29 − 1.84 = 0.46 | 0.46 + 0.72 = 1.18 ± 0.05 | 0.46 − 0.67 = −0.21 ± 0.04 (so no light) |  |
| valence band | 1.84 | 1.84 + 0.67 = 2.51 ± 0.04 | 1.84 − 0.72 = 1.11 ± 0.05 | 0.47 |

### The Fe-on-Co antisite (+1/0)

Among the native defects, the two relaxed states gave these values.

| State | E_defect − E_perfect (eV) | Far atoms' constant (V) | E_corr (eV) | E_f against the pure elements, at E_F = 0 (eV) |
|---|---|---|---|---|
| Fe-on-Co antisite at +1 | 0.334 | −0.011 | 0.165 | 0.86 |
| Fe-on-Co antisite at 0 | 0.900 | 0.000 | 0.000 | 0.96 |

At charge +1, with the atoms of charge 0, VASP ended with these iterations and levels, in eV.

```
       N       E                     dE             d eps       ncg     rms          rms(c)
...
DAV:  15    -0.109905941981E+04   -0.96502E-02   -0.82568E-02  1176   0.771E-01    0.699E-01
DAV:  16    -0.109905998713E+04   -0.56732E-03   -0.17970E-02  1232   0.454E-01    0.412E-01
DAV:  17    -0.109905937316E+04    0.61397E-03   -0.11306E-02  1088   0.319E-01    0.276E-01
DAV:  18    -0.109905675744E+04    0.26157E-02   -0.80648E-03  1168   0.331E-01    0.149E-01
DAV:  19    -0.109905627293E+04    0.48451E-03   -0.69830E-03  1064   0.214E-01    0.428E-01
DAV:  20    -0.109905611798E+04    0.15495E-03   -0.14589E-03   920   0.112E-01
   1 F= -.10990561E+04 E0= -.10990552E+04  d E =-.180546E-02  mag=    -0.0004

  free  energy   TOTEN  =     -1099.05611798 eV
  energy  without entropy=    -1099.05431252  energy(sigma->0) =    -1099.05521525

 spin component 1
 k-point     1 :       0.2300   -0.2720    0.4170
  band No.  band energies     occupation
    207      -0.0787      1.00000
    208      -0.0080      1.00000
    209       0.0567      1.00000
    210       0.1211      1.00000
    211       0.1544      0.99995
    212       0.1827      0.97229
    213       0.2368      0.02775
    214       0.3487      0.00000
    215       1.7556      0.00000
    216       1.8588      0.00000
    217       2.4677      0.00000
    218       2.6509      0.00000
 spin component 2
 k-point     1 :       0.2300   -0.2720    0.4170
  band No.  band energies     occupation
    207       0.1069      1.00000
    208       0.1214      1.00000
    209       0.1453      1.00000
    210       0.1691      1.00000
    211       0.2524      1.00000
    212       0.4068      1.00000
    213       0.9948      0.00000
    214       1.0620      0.00000
    215       2.2845      0.00000
    216       2.5772      0.00000
    217       2.7761      0.00000
    218       2.9397      0.00000
```

This single point took 5 min of wall time on 16 CPU cores. Its potentials at the atoms were these, and are compared with those of the old charge's relaxed cell. Its atoms are H 1 to 56, Sc 57 to 58, Fe 59 to 61, Co 62, Ga 63 to 64 and Cs 65 to 96.

```
       1 -36.2112       2 -36.0800       3 -34.3772       4 -37.3880       5 -34.4323
       6 -36.6218       7 -34.4361       8 -37.2843       9 -34.2186      10 -36.4467
      11 -36.4292      12 -36.2866      13 -34.3677      14 -33.9918      15 -36.3994
      16 -36.4537      17 -37.4683      18 -34.3525      19 -35.7063      20 -38.3687
      21 -35.7788      22 -34.3877      23 -37.4996      24 -35.9568      25 -36.0710
      26 -38.1001      27 -34.3473      28 -34.1000      29 -35.9866      30 -38.2429
      31 -34.2548      32 -37.2169      33 -34.2009      34 -36.2340      35 -34.3698
      36 -37.1101      37 -34.4968      38 -36.9049      39 -38.3823      40 -36.0271
      41 -33.9793      42 -34.3290      43 -38.4583      44 -36.9386      45 -37.2563
      46 -34.1051      47 -35.0938      48 -36.3830      49 -35.1266      50 -34.3306
      51 -37.3291      52 -38.2562      53 -35.8784      54 -35.9886      55 -34.2621
      56 -34.3441      57 -54.8541      58 -53.9651      59 -52.4668      60 -52.8074
      61 -55.6175      62 -91.2942      63 -73.9158      64 -73.7355      65 -56.2485
      66 -56.1105      67 -56.7269      68 -56.2167      69 -55.6859      70 -56.2040
      71 -55.7318      72 -56.7534      73 -55.8647      74 -56.2172      75 -56.4514
      76 -56.1564      77 -56.1352      78 -56.3360      79 -56.4211      80 -56.7215
      81 -56.2510      82 -56.6560      83 -56.3149      84 -56.1257      85 -56.2658
      86 -56.4384      87 -55.9200      88 -56.2273      89 -56.2209      90 -55.9694
      91 -55.9366      92 -56.0260      93 -56.4877      94 -56.2808      95 -55.8004
      96 -56.3065
```

Here p = 0.000, and C = 0.360 V with a scatter of 0.625 V, so the correction is 0.000 − 0.4956 × (0.000)² + 0.4956 × (1.000)² − (1.000)(0.360) − (+1)(0.000) = +0.136 eV. Charge +1 then relaxes by (−1099.0552 + (0.136)) − (−1099.4343 + (0.165)) = 0.35 eV.

At charge 0, with the atoms of charge +1, VASP ended with these iterations and levels, in eV.

```
       N       E                     dE             d eps       ncg     rms          rms(c)
...
DAV:  32    -0.109843729040E+04   -0.58456E-03   -0.17421E-03   696   0.762E-02    0.487E-02
DAV:  33    -0.109843749879E+04   -0.20839E-03   -0.15203E-02   768   0.144E-01    0.653E-02
DAV:  34    -0.109843797129E+04   -0.47250E-03   -0.59751E-03   776   0.958E-02    0.510E-02
DAV:  35    -0.109843814961E+04   -0.17832E-03   -0.74588E-03   736   0.977E-02    0.536E-02
DAV:  36    -0.109843842574E+04   -0.27613E-03   -0.94714E-04   664   0.581E-02    0.317E-02
DAV:  37    -0.109843848795E+04   -0.62206E-04   -0.16375E-03   632   0.544E-02
   1 F= -.10984385E+04 E0= -.10984385E+04  d E =-.629504E-39  mag=    -0.9998

  free  energy   TOTEN  =     -1098.43848795 eV
  energy  without entropy=    -1098.43848795  energy(sigma->0) =    -1098.43848795

 spin component 1
 k-point     1 :       0.2300   -0.2720    0.4170
  band No.  band energies     occupation
    207      -0.0614      1.00000
    208       0.0069      1.00000
    209       0.1161      1.00000
    210       0.2747      1.00000
    211       0.8017      1.00000
    212       0.9441      1.00000
    213       2.5347      0.00000
    214       2.6052      0.00000
    215       2.6397      0.00000
    216       2.8662      0.00000
    217       2.9608      0.00000
    218       3.0052      0.00000
 spin component 2
 k-point     1 :       0.2300   -0.2720    0.4170
  band No.  band energies     occupation
    208      -0.0637      1.00000
    209       0.0003      1.00000
    210       0.0142      1.00000
    211       0.0431      1.00000
    212       0.0594      1.00000
    213       0.1965      1.00000
    214       2.4865      0.00000
    215       2.6369      0.00000
    216       2.7320      0.00000
    217       2.8412      0.00000
    218       2.9076      0.00000
    219       2.9772      0.00000
```

This single point took 9 min of wall time on 16 CPU cores. Its potentials at the atoms were these, and are compared with those of the old charge's relaxed cell. Its atoms are H 1 to 56, Sc 57 to 58, Fe 59 to 61, Co 62, Ga 63 to 64 and Cs 65 to 96.

```
       1 -36.1244       2 -36.4780       3 -34.4023       4 -37.4347       5 -34.3477
       6 -36.4330       7 -34.3666       8 -37.3599       9 -34.5683      10 -36.7320
      11 -36.8250      12 -36.1801      13 -34.1184      14 -34.3524      15 -36.8330
      16 -36.7821      17 -37.5028      18 -34.2951      19 -35.2140      20 -36.1329
      21 -35.2119      22 -34.3490      23 -37.5518      24 -36.3580      25 -36.0303
      26 -35.6156      27 -34.3497      28 -34.4199      29 -36.1601      30 -35.5405
      31 -34.5086      32 -37.5904      33 -34.5381      34 -36.4535      35 -34.4381
      36 -37.4647      37 -34.3180      38 -36.5116      39 -35.9463      40 -36.2491
      41 -34.4016      42 -34.0926      43 -36.1278      44 -36.5279      45 -37.6334
      46 -34.4950      47 -35.3903      48 -36.7480      49 -35.4868      50 -34.3914
      51 -37.6940      52 -35.6088      53 -35.9938      54 -36.4079      55 -34.4528
      56 -34.2295      57 -53.9456      58 -54.2714      59 -52.6789      60 -52.5664
      61 -51.9441      62 -91.6816      63 -73.9757      64 -74.1139      65 -56.4353
      66 -56.3672      67 -56.2730      68 -56.3264      69 -55.9954      70 -56.4807
      71 -56.0982      72 -56.2590      73 -56.3037      74 -56.1381      75 -55.9729
      76 -56.1566      77 -56.5727      78 -56.5157      79 -55.8425      80 -56.2333
      81 -56.4179      82 -56.1917      83 -56.5450      84 -56.4179      85 -55.7507
      86 -56.2970      87 -55.9365      88 -56.5330      89 -55.9933      90 -56.3253
      91 -56.3286      92 -56.2636      93 -56.2417      94 -56.5772      95 -56.2191
      96 -56.6224
```

Here p = −0.689, and C = −0.010 V with a scatter of 0.041 V, so the correction is 0.165 − 0.4956 × (0.311)² + 0.4956 × (−0.689)² − (−0.689)(−0.010) − (−1)(−0.011) = +0.335 eV. Charge 0 then relaxes by (−1098.4385 + (0.335)) − (−1098.8683 + (0.000)) = 0.76 eV.

The level is the difference of the two formation energies, 0.96 − (0.86) = 0.09 eV above the valence band. Between the two relaxed structures the atoms move by ΔQ = √(Σ m Δr²) = 5.50 amu^½ Å, and the furthest by 0.26 Å. ΔQ counts only the supercell's atoms, so the frequency takes the relaxation energies E′ before any correction, 0.379 eV at charge +1 and 0.430 eV at 0. Taking that one coordinate as harmonic, ħω = ħ√(2E′)/ΔQ is then 10.2 and 10.9 meV. The Huang–Rhys factors, the corrected energies over those, are 34.2 and 70.1. An emission band's width is √(8 ln 2) S_g ħω_g √(coth(ħω_e/2kT)/S_e), where g is the state that it ends in and e the one that it starts from.

| The carrier comes from or goes to the | Zero-phonon line (eV) | Absorption (eV) | Emission (eV) | Width at 300 K (eV) |
|---|---|---|---|---|
| conduction band | 2.29 − 0.09 = 2.20 | 2.20 + 0.35 = 2.55 ± 0.63 | 2.20 − 0.76 = 1.44 ± 0.06 | 0.70 |
| valence band | 0.09 | 0.09 + 0.76 = 0.86 ± 0.06 | 0.09 − 0.35 = −0.26 ± 0.63 (so no light) |  |

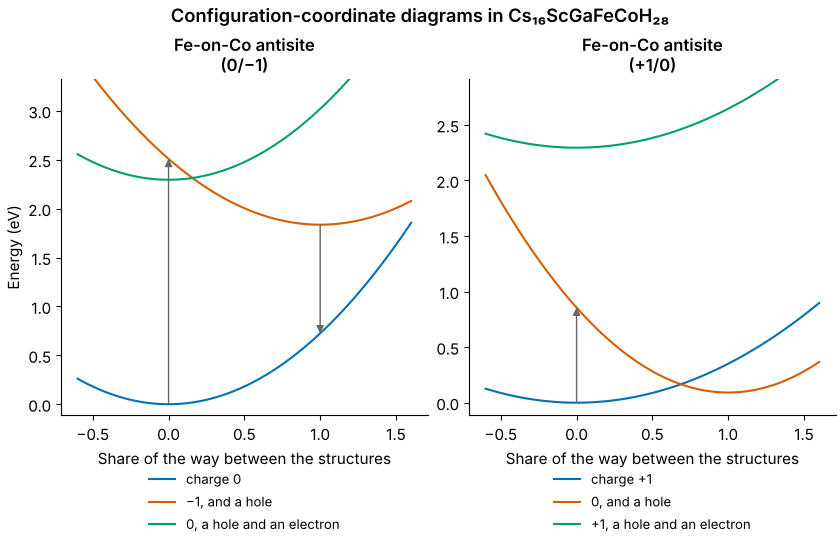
For two transitions that have a band shape, each charge state's energy along the straight line between the two relaxed structures, drawn as a parabola through its two calculated points. The arrow up is absorption of an electron from the valence band into the defect, and any arrow down is emission as a hole is caught. The green curve is the blue one raised by the gap.

### Limits

Only two points fix each parabola, so a large change of structure is described roughly. No transition's strength was calculated, nor the rate at which it would pass without light, so these are where bands would lie and not how bright they would be. An absorption above the gap would be hidden by the crystal's own. The error bars leave out the cell's size and the functional. The Cs interstitial (+1/0), Cs interstitial (0/−1) and Co-on-Fe antisite (0/−1) are left out, as the orbital that would be filled or emptied is centred far from the defect.
